# Simulated properties of K3RbV8Ag3AuO24, polymorph S722

The nominal charges in K3RbV8Ag3AuO24 are K +1, Rb +1, V +5, Ag +1, Au +1 and O -2. A structure search gave the polymorphs and their orderings their names. “The learned potential” is the interatomic potential of that search. These logs supplement a report on the compound, whose other calculations supply the inputs that aren't derived here.

S722, an ordered state, as relaxed in r²SCAN+rVV10 with no U, in fractional coordinates:
P1; a 8.985, b 9.227, c 9.429, α 109.1, β 114.5, γ 102.5
K 0.790 0.853 0.879
K 0.156 0.899 0.345
K 0.641 0.130 0.543
Rb 0.294 0.355 0.886
V 0.515 0.679 0.417
V 0.450 0.797 0.989
V 0.951 0.355 0.027
V 0.972 0.183 0.415
V 0.532 0.091 0.871
V 0.405 0.392 0.547
V 0.960 0.919 0.614
V 0.016 0.606 0.847
Ag 0.112 0.578 0.514
Ag 0.301 0.111 0.111
Ag 0.712 0.433 0.337
Au 0.760 0.596 0.114
O 0.475 0.940 0.164
O 0.948 0.506 0.191
O 0.990 0.080 0.550
O 0.471 0.587 0.544
O 0.513 0.539 0.252
O 0.222 0.644 0.846
O 0.734 0.853 0.564
O 0.923 0.053 0.221
O 0.122 0.314 0.117
O 0.820 0.259 0.405
O 0.371 0.755 0.344
O 0.585 0.696 0.036
O 0.550 0.413 0.735
O 0.092 0.004 0.829
O 0.965 0.416 0.870
O 0.491 0.887 0.862
O 0.384 0.074 0.686
O 0.189 0.357 0.532
O 0.752 0.166 0.901
O 0.853 0.585 0.665
O 0.006 0.769 0.510
O 0.048 0.766 0.013
O 0.521 0.216 0.034
O 0.388 0.227 0.390
Rb has 11 O at 2.78–3.22 Å; K has 6 to 9 O at 2.57–3.16 Å (uncounted ones from 3.18); V has 4 O at 1.61–1.83 Å; Ag has 3 or 4 O at 2.18–2.54 Å; Au has 2 O at 2.00–2.02 Å.
By those neighbours, no two Rb share an anion; the K polyhedra share edges and faces with one another and form chains; the V polyhedra share corners with one another and form chains; the Ag polyhedra share corners with one another and form isolated groups; no two Au share an anion. All the bonds between cations and anions together form a three-dimensional network.

A calculation below may use another cell or other axes, or relax the structure again.

## Powder patterns and thermal motion of polymorph S722

DFT here is VASP in r²SCAN+rVV10.

The phonons here are calculated in the learned interatomic potential that was used for the structure search.

A powder pattern is how a laboratory would recognise the phase. The lines' places follow from the cell by Bragg's law, λ = 2d sin θ, and their strengths from the structure factor F = Σ f·exp(−2π² g·U·g)·exp(2πi g·r), summed over the atoms. Here g is the reciprocal vector of length 1/d, r an atom's place, U its tensor of mean square displacements, and f its scattering strength. For X-rays f starts at the atomic number and falls with sin θ/λ, and for neutrons it's a fixed length, which doesn't grow with the atomic number. Both come from standard tables for neutral, natural atoms. The wavelength is set to λ = 1.5406 Å (copper Kα₁) throughout.

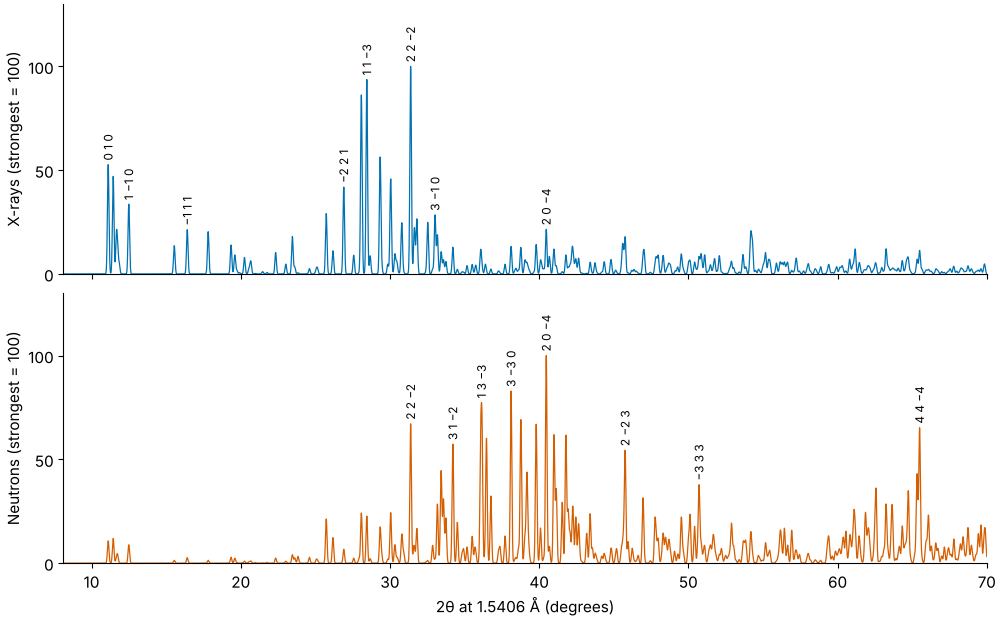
The calculated powder pattern of S722, for X-rays (top) and neutrons (bottom). Lines are given a full width of 0.12°, and some strong peaks are labelled, in the conventional cell of S722, by the reflection that adds the most at their top.

### Polymorph S722

DFT's static cell, in P1, has a = 8.985, b = 9.227 and c = 9.429 Å, with α = 109.1°, β = 114.5° and γ = 102.5°. No thermal expansion could be calculated for it, so that cell is used, and a warm sample's lines would shift.

Its harmonic phonons in the learned potential aren't all real as interpolated, so no thermal factors are applied, and the lines at high angles are too strong.

#### The strongest X-ray line, worked through

For 2 2 −2, d = 2.8479 Å, so 2θ = 31.39° and sin θ/λ = 0.1756 per Å. Each element's sum is over its atoms in the calculated cell of 40, and holds their phases.

| Element | f (electrons) | Sum, real part | Imaginary part |
| --- | --- | --- | --- |
| O | 6.04 | −6.571 | 0.213 |
| K | 14.47 | −2.827 | 0.568 |
| V | 17.80 | −7.796 | −1.187 |
| Rb | 30.51 | −0.986 | −0.169 |
| Ag | 39.63 | −2.145 | −0.459 |
| Au | 69.29 | −0.995 | 0.095 |

Adding f times each sum gives |F| = 404.4 electrons. The line's strength is |F|² times the number of equivalent reflections, 2, times the Lorentz and polarisation factor (1 + cos²2θ)/(sin²θ·cos θ) = 24.5. Neutrons have the same form without the factor 1 + cos²2θ.

#### Lines

From 2θ = 3.1° to 70°, 458 distinct reflections reach 1% of the strongest for X-rays or for neutrons. These are the 150 strongest. Reflections that overlap are listed apart.

| h k l | d (Å) | 2θ (°) | Equivalents | X-ray F (electrons) | X-ray strength (strongest = 100) | Neutron F (fm) | Neutron strength (strongest = 100) |
| --- | --- | --- | --- | --- | --- | --- | --- |
| 0 1 0 | 7.9528 | 11.12 | 2 | 101.7 | 54.2 | 10.9 | 13.0 |
| 1 0 −1 | 7.7211 | 11.45 | 2 | 99.0 | 48.4 | 11.9 | 14.4 |
| 0 0 1 | 7.5779 | 11.67 | 2 | 62.0 | 18.3 | 5.4 | 2.9 |
| 0 1 −1 | 7.5279 | 11.75 | 2 | 45.7 | 9.8 | 6.7 | 4.4 |
| 1 −1 0 | 7.0772 | 12.50 | 2 | 91.5 | 34.6 | 11.1 | 10.7 |
| 1 1 −1 | 5.6958 | 15.55 | 2 | 72.7 | 14.0 | 5.4 | 1.6 |
| −1 1 1 | 5.3959 | 16.41 | 2 | 96.2 | 21.9 | 8.0 | 3.2 |
| 1 −1 1 | 4.9744 | 17.82 | 2 | 102.3 | 21.0 | 6.2 | 1.6 |
| 1 1 0 | 4.5834 | 19.35 | 2 | 92.0 | 14.3 | 9.7 | 3.4 |
| 2 0 −1 | 4.3819 | 20.25 | 2 | 72.9 | 8.2 | 5.9 | 1.2 |
| 0 2 0 | 3.9764 | 22.34 | 2 | 91.8 | 10.6 | 10.3 | 2.9 |
| 0 0 2 | 3.7889 | 23.46 | 2 | 127.9 | 18.5 | 14.0 | 4.9 |
| −1 1 2 | 3.4595 | 25.73 | 2 | 161.9 | 24.5 | 32.3 | 21.8 |
| −2 1 2 | 3.4015 | 26.18 | 2 | 112.8 | 11.5 | 27.1 | 14.8 |
| −2 2 1 | 3.3112 | 26.90 | 2 | 225.1 | 43.1 | 20.5 | 8.1 |
| 1 −1 2 | 3.2327 | 27.57 | 2 | 107.2 | 9.3 | 12.6 | 2.9 |
| 1 1 1 | 3.1749 | 28.08 | 2 | 330.7 | 84.8 | 40.4 | 28.9 |
| 1 1 −3 | 3.1349 | 28.45 | 2 | 357.4 | 96.4 | 39.8 | 27.3 |
| 2 −2 1 | 3.1107 | 28.67 | 2 | 110.2 | 9.0 | 12.4 | 2.6 |
| 1 −3 1 | 3.0414 | 29.34 | 2 | 285.4 | 57.6 | 35.4 | 20.5 |
| −3 1 1 | 2.9713 | 30.05 | 2 | 258.4 | 44.8 | 41.6 | 27.0 |
| 2 1 0 | 2.9445 | 30.33 | 2 | 121.6 | 9.7 | 26.4 | 10.7 |
| 1 −3 0 | 2.9011 | 30.80 | 2 | 171.3 | 18.7 | 24.5 | 9.0 |
| 2 2 −2 | 2.8479 | 31.39 | 2 | 404.4 | 100.0 | 72.8 | 76.1 |
| −3 1 2 | 2.8256 | 31.64 | 2 | 186.0 | 20.8 | 19.0 | 5.1 |
| 0 2 −3 | 2.8116 | 31.80 | 2 | 127.5 | 9.7 | 35.2 | 17.4 |
| 2 0 1 | 2.8113 | 31.81 | 2 | 170.8 | 17.3 | 13.4 | 2.5 |
| 1 −3 2 | 2.7501 | 32.53 | 2 | 212.3 | 25.5 | 10.5 | 1.5 |
| −3 2 1 | 2.7234 | 32.86 | 2 | 64.6 | 2.3 | 28.0 | 10.3 |
| 3 −1 0 | 2.7105 | 33.02 | 2 | 230.5 | 29.1 | 13.0 | 2.2 |
| −2 2 2 | 2.6979 | 33.18 | 2 | 188.3 | 19.2 | 51.5 | 34.3 |
| 2 −3 1 | 2.6804 | 33.40 | 2 | 39.2 | 0.8 | 24.6 | 7.8 |
| 2 2 −1 | 2.6780 | 33.43 | 2 | 138.8 | 10.3 | 60.6 | 46.9 |
| 1 3 −2 | 2.6661 | 33.59 | 2 | 114.6 | 6.9 | 53.8 | 36.7 |
| 2 2 −3 | 2.6539 | 33.75 | 2 | 89.5 | 4.2 | 41.0 | 21.1 |
| 3 1 −2 | 2.6185 | 34.22 | 2 | 161.6 | 13.2 | 75.2 | 69.1 |
| −1 2 2 | 2.5965 | 34.52 | 2 | 68.6 | 2.3 | 44.4 | 23.7 |
| −2 1 3 | 2.5662 | 34.94 | 2 | 39.9 | 0.8 | 25.6 | 7.7 |
| 1 3 −1 | 2.5500 | 35.17 | 2 | 93.1 | 4.1 | 28.4 | 9.4 |
| 0 0 3 | 2.5260 | 35.51 | 2 | 100.3 | 4.7 | 36.9 | 15.5 |
| −2 3 1 | 2.5141 | 35.68 | 2 | 36.8 | 0.6 | 25.3 | 7.3 |
| 3 1 −3 | 2.4884 | 36.07 | 2 | 100.0 | 4.5 | 42.6 | 20.1 |
| 2 −2 2 | 2.4872 | 36.08 | 2 | 87.4 | 3.5 | 59.9 | 39.8 |
| 1 3 −3 | 2.4814 | 36.17 | 2 | 71.1 | 2.3 | 79.5 | 69.8 |
| 3 1 −1 | 2.4617 | 36.47 | 2 | 34.4 | 0.5 | 80.5 | 70.5 |
| −1 1 3 | 2.4427 | 36.76 | 2 | 74.4 | 2.4 | 60.3 | 39.0 |
| 2 −1 2 | 2.4041 | 37.38 | 2 | 24.7 | 0.3 | 28.5 | 8.4 |
| 1 2 1 | 2.3834 | 37.71 | 2 | 108.6 | 4.8 | 39.3 | 15.8 |
| 3 −3 0 | 2.3591 | 38.12 | 2 | 184.7 | 13.7 | 99.8 | 100.0 |
| 3 −2 1 | 2.3301 | 38.61 | 2 | 67.9 | 1.8 | 29.2 | 8.4 |
| 1 1 2 | 2.3209 | 38.77 | 2 | 138.7 | 7.4 | 71.0 | 49.1 |
| 1 −1 3 | 2.3200 | 38.78 | 2 | 92.1 | 3.3 | 55.0 | 29.4 |
| −3 3 1 | 2.3063 | 39.02 | 2 | 88.2 | 3.0 | 28.0 | 7.6 |
| 1 2 −4 | 2.3039 | 39.07 | 2 | 108.0 | 4.4 | 30.0 | 8.6 |
| 1 −4 1 | 2.2979 | 39.17 | 2 | 55.9 | 1.2 | 35.5 | 12.1 |
| 1 1 −4 | 2.2974 | 39.18 | 2 | 102.5 | 4.0 | 63.8 | 38.8 |
| 2 2 0 | 2.2917 | 39.28 | 2 | 75.0 | 2.1 | 32.8 | 10.2 |
| 0 2 2 | 2.2633 | 39.80 | 2 | 185.7 | 12.6 | 85.7 | 68.2 |
| 2 2 −4 | 2.2617 | 39.83 | 2 | 80.3 | 2.3 | 39.5 | 14.5 |
| 1 −4 2 | 2.2478 | 40.08 | 2 | 75.9 | 2.1 | 28.3 | 7.3 |
| 0 4 −2 | 2.2473 | 40.09 | 2 | 108.9 | 4.2 | 37.8 | 13.1 |
| 2 0 −4 | 2.2271 | 40.47 | 2 | 229.3 | 18.4 | 102.0 | 93.7 |
| 1 3 0 | 2.2265 | 40.48 | 2 | 84.3 | 2.5 | 52.2 | 24.5 |
| 3 2 −3 | 2.2159 | 40.68 | 2 | 147.1 | 7.5 | 29.4 | 7.7 |
| 2 −4 1 | 2.1998 | 40.99 | 2 | 123.8 | 5.2 | 87.9 | 68.0 |
| 0 4 −1 | 2.1923 | 41.14 | 2 | 108.1 | 3.9 | 67.4 | 39.7 |
| 3 1 −4 | 2.1720 | 41.54 | 2 | 58.3 | 1.1 | 64.0 | 35.2 |
| −4 2 1 | 2.1597 | 41.79 | 2 | 145.7 | 6.9 | 88.5 | 66.6 |
| 1 −4 0 | 2.1533 | 41.92 | 2 | 46.8 | 0.7 | 41.7 | 14.7 |
| 2 0 2 | 2.1517 | 41.96 | 2 | 89.4 | 2.6 | 44.5 | 16.8 |
| 3 0 −4 | 2.1465 | 42.06 | 2 | 58.8 | 1.1 | 32.2 | 8.7 |
| 0 2 −4 | 2.1455 | 42.08 | 2 | 100.8 | 3.3 | 31.0 | 8.1 |
| −2 2 3 | 2.1399 | 42.20 | 2 | 157.7 | 7.9 | 28.6 | 6.8 |
| 1 3 −4 | 2.1371 | 42.25 | 2 | 115.6 | 4.3 | 44.7 | 16.7 |
| 3 1 0 | 2.1368 | 42.26 | 2 | 108.0 | 3.7 | 37.2 | 11.5 |
| 4 0 −3 | 2.1275 | 42.46 | 2 | 149.7 | 7.1 | 56.4 | 26.4 |
| 0 4 −3 | 2.1188 | 42.64 | 2 | 149.2 | 6.9 | 48.4 | 19.2 |
| −4 1 3 | 2.0933 | 43.18 | 2 | 31.9 | 0.3 | 46.5 | 17.3 |
| 4 0 −1 | 2.0827 | 43.41 | 2 | 106.3 | 3.4 | 36.5 | 10.6 |
| 1 0 3 | 2.0827 | 43.41 | 2 | 44.4 | 0.6 | 45.4 | 16.4 |
| 0 1 −4 | 2.0756 | 43.57 | 2 | 30.4 | 0.3 | 32.8 | 8.5 |
| 0 4 0 | 1.9882 | 45.59 | 2 | 214.7 | 12.4 | 30.8 | 6.9 |
| −4 3 1 | 1.9852 | 45.66 | 2 | 83.0 | 1.8 | 34.0 | 8.4 |
| 2 −2 3 | 1.9811 | 45.76 | 2 | 257.7 | 17.7 | 93.7 | 63.8 |
| −2 4 1 | 1.9732 | 45.96 | 2 | 46.3 | 0.6 | 41.7 | 12.5 |
| 3 −4 1 | 1.9617 | 46.24 | 2 | 22.6 | 0.1 | 33.0 | 7.8 |
| 3 −3 2 | 1.9333 | 46.96 | 2 | 162.7 | 6.6 | 70.8 | 34.8 |
| 4 0 −4 | 1.9303 | 47.04 | 2 | 192.8 | 9.3 | 17.0 | 2.0 |
| 2 2 1 | 1.9028 | 47.76 | 2 | 119.3 | 3.4 | 59.3 | 23.7 |
| 4 1 −4 | 1.8995 | 47.85 | 2 | 141.1 | 4.8 | 37.1 | 9.3 |
| 0 0 4 | 1.8945 | 47.98 | 2 | 178.3 | 7.6 | 38.7 | 10.0 |
| 0 4 −4 | 1.8820 | 48.32 | 2 | 173.4 | 7.1 | 40.3 | 10.8 |
| 2 2 −5 | 1.8770 | 48.46 | 2 | 28.8 | 0.2 | 44.2 | 12.9 |
| 2 −4 3 | 1.8387 | 49.53 | 2 | 188.5 | 7.9 | 59.8 | 22.7 |
| 4 −2 1 | 1.8228 | 50.00 | 2 | 125.0 | 3.4 | 42.6 | 11.3 |
| 1 −5 1 | 1.8188 | 50.11 | 2 | 167.1 | 6.0 | 66.2 | 27.3 |
| 3 −4 2 | 1.8089 | 50.41 | 2 | 112.0 | 2.7 | 49.4 | 15.1 |
| −3 3 3 | 1.7986 | 50.72 | 2 | 176.4 | 6.6 | 80.3 | 39.3 |
| 1 −1 4 | 1.7939 | 50.86 | 2 | 194.9 | 7.9 | 37.9 | 8.7 |
| 0 2 3 | 1.7861 | 51.10 | 2 | 211.9 | 9.3 | 37.2 | 8.4 |
| −5 1 3 | 1.7669 | 51.69 | 2 | 70.4 | 1.0 | 42.7 | 10.8 |
| −4 4 1 | 1.7548 | 52.07 | 2 | 207.0 | 8.5 | 26.0 | 3.9 |
| −2 4 2 | 1.7299 | 52.88 | 2 | 153.8 | 4.5 | 46.7 | 12.4 |
| −2 2 4 | 1.7297 | 52.89 | 2 | 89.6 | 1.5 | 37.1 | 7.9 |
| −5 1 1 | 1.7252 | 53.04 | 2 | 124.1 | 2.9 | 40.0 | 9.1 |
| 3 3 −1 | 1.7068 | 53.65 | 2 | 207.9 | 8.0 | 32.1 | 5.7 |
| 1 5 −3 | 1.6914 | 54.18 | 2 | 223.3 | 9.0 | 48.1 | 12.7 |
| 3 3 −5 | 1.6881 | 54.30 | 2 | 246.3 | 10.9 | 27.1 | 4.0 |
| −5 3 2 | 1.6635 | 55.17 | 2 | 240.3 | 10.0 | 45.0 | 10.8 |
| 5 0 −1 | 1.6359 | 56.18 | 2 | 80.9 | 1.1 | 45.7 | 10.8 |
| 0 4 −5 | 1.6292 | 56.43 | 2 | 185.1 | 5.7 | 62.5 | 20.1 |
| 4 0 1 | 1.6234 | 56.65 | 2 | 178.3 | 5.2 | 44.6 | 10.2 |
| 2 −2 4 | 1.6164 | 56.92 | 2 | 27.8 | 0.1 | 52.4 | 13.9 |
| 3 4 −2 | 1.5544 | 59.41 | 2 | 131.8 | 2.6 | 43.7 | 9.1 |
| 5 1 −5 | 1.5315 | 60.39 | 2 | 27.8 | 0.1 | 47.5 | 10.4 |
| 3 3 0 | 1.5278 | 60.56 | 2 | 100.5 | 1.4 | 63.2 | 18.4 |
| 3 1 2 | 1.5223 | 60.80 | 2 | 202.8 | 5.7 | 46.1 | 9.7 |
| −5 4 2 | 1.5178 | 61.00 | 2 | 153.8 | 3.3 | 45.2 | 9.3 |
| 2 4 0 | 1.5155 | 61.10 | 2 | 88.4 | 1.1 | 60.7 | 16.7 |
| 1 3 −6 | 1.5135 | 61.19 | 2 | 212.9 | 6.2 | 42.1 | 8.1 |
| 3 3 −6 | 1.5078 | 61.45 | 2 | 42.3 | 0.2 | 48.3 | 10.5 |
| 2 −5 4 | 1.4992 | 61.84 | 2 | 44.9 | 0.3 | 40.7 | 7.4 |
| 0 6 −3 | 1.4982 | 61.88 | 2 | 42.0 | 0.2 | 63.4 | 18.0 |
| 0 4 2 | 1.4953 | 62.02 | 2 | 124.3 | 2.1 | 47.7 | 10.1 |
| 5 −2 1 | 1.4846 | 62.51 | 2 | 119.9 | 1.9 | 50.7 | 11.3 |
| 4 2 −6 | 1.4831 | 62.58 | 2 | 163.9 | 3.5 | 91.6 | 36.9 |
| 2 −6 3 | 1.4692 | 63.24 | 2 | 198.8 | 5.1 | 48.8 | 10.3 |
| −3 5 2 | 1.4688 | 63.26 | 2 | 225.2 | 6.5 | 68.3 | 20.1 |
| 4 0 −6 | 1.4621 | 63.58 | 2 | 73.4 | 0.7 | 47.7 | 9.8 |
| 6 0 −3 | 1.4606 | 63.66 | 2 | 99.2 | 1.2 | 77.8 | 25.9 |
| −5 3 4 | 1.4469 | 64.33 | 2 | 228.9 | 6.5 | 70.6 | 21.0 |
| −6 2 1 | 1.4414 | 64.61 | 2 | 200.6 | 4.9 | 43.4 | 7.9 |
| −4 5 2 | 1.4389 | 64.74 | 2 | 98.3 | 1.2 | 50.6 | 10.7 |
| 1 −5 5 | 1.4387 | 64.74 | 2 | 181.0 | 4.0 | 76.0 | 24.1 |
| 5 −1 1 | 1.4272 | 65.33 | 2 | 219.5 | 5.7 | 91.6 | 34.6 |
| 4 3 −1 | 1.4258 | 65.40 | 2 | 92.9 | 1.0 | 46.1 | 8.7 |
| 4 4 −4 | 1.4239 | 65.50 | 2 | 264.3 | 8.3 | 128.3 | 67.7 |
| −6 2 4 | 1.4128 | 66.08 | 2 | 25.5 | 0.1 | 59.6 | 14.4 |
| −5 5 1 | 1.4123 | 66.11 | 2 | 98.3 | 1.1 | 50.3 | 10.3 |
| 2 5 −1 | 1.4035 | 66.57 | 2 | 100.2 | 1.1 | 50.6 | 10.3 |
| 1 6 −2 | 1.3927 | 67.16 | 2 | 30.2 | 0.1 | 45.1 | 8.1 |
| 2 −4 5 | 1.3812 | 67.80 | 2 | 148.9 | 2.4 | 50.6 | 10.0 |
| 1 5 −6 | 1.3733 | 68.24 | 2 | 119.8 | 1.6 | 49.9 | 9.7 |
| 0 6 −5 | 1.3644 | 68.74 | 2 | 155.8 | 2.6 | 43.8 | 7.4 |
| −3 6 1 | 1.3643 | 68.75 | 2 | 86.5 | 0.8 | 50.0 | 9.6 |
| 3 −5 4 | 1.3606 | 68.96 | 2 | 141.6 | 2.1 | 49.6 | 9.4 |
| 5 −3 2 | 1.3525 | 69.44 | 2 | 126.5 | 1.7 | 66.2 | 16.6 |
| −2 6 1 | 1.3497 | 69.60 | 2 | 131.1 | 1.8 | 62.0 | 14.5 |
| 6 0 −1 | 1.3450 | 69.88 | 2 | 52.0 | 0.3 | 44.1 | 7.3 |
| −3 4 4 | 1.3442 | 69.93 | 2 | 37.9 | 0.1 | 43.9 | 7.2 |

### Limits

Texture, absorption, anomalous scattering and diffuse scattering are left out. The peaks' angles have no error bar, since the learned potential's relaxed structure is too far from DFT's for their lines to be compared. No thermal factors or expansion could be calculated for S722, since too many of its interpolated phonons in the learned potential are imaginary.
